# Simulated properties of LiInAgAuI6, polymorph S101

The nominal charges in LiInAgAuI6 are Li +1, In +3, Ag +1, Au +1 and I -1. A structure search gave the polymorphs and their orderings their names. “The learned potential” is the interatomic potential of that search. These logs supplement a report on the compound, whose other calculations supply the inputs that aren't derived here.

S101, an ordered state, as relaxed in r²SCAN+rVV10 with no U, in fractional coordinates:
P-1; a 5.910, b 7.725, c 17.811, α 83.3, β 81.0, γ 68.5
Li 2i 0.926 0.092 0.088
In 2i 0.734 0.735 0.750
Ag 2i 0.373 0.558 0.578
Au 1d 0.500 0.000 0.000
Au 1g 0.000 0.500 0.500
I 2i 0.484 0.868 0.625
I 2i 0.892 0.764 0.049
I 2i 0.186 0.961 0.211
I 2i 0.153 0.434 0.716
I 2i 0.509 0.396 0.126
I 2i 0.830 0.243 0.558
Li has 4 I at 2.76–2.79 Å; In has 4 I at 2.74–2.75 Å; Ag has 4 I at 2.83–2.94 Å; Au has 2 I at 2.57–2.58 Å.
By those neighbours, the Li polyhedra share edges with one another and form isolated groups; no two In share an anion; the Ag polyhedra share edges with one another and form isolated groups; no two Au share an anion. All the bonds between cations and anions together form sheets.

A calculation below may use another cell or other axes, or relax the structure again.

## Thermal expansion and heat capacity of polymorph S101

The phonons here are calculated in the learned interatomic potential that was used for the structure search.

A harmonic crystal doesn't expand. A real one does because its frequencies change with strain, so that straining it can lower the phonons' free energy at the cost of some elastic energy. Two routes are taken. The first expands to first order about the static structure, which gives every direction. The second finds the least of the free energy over several volumes, which also gives the bulk modulus against temperature, but it keeps the static shape of the cell at each volume. Neither includes the change of frequency that the phonons' own amplitudes bring.

### Polymorph S101

The structure (P-1, 20 atoms) was taken from DFT and relaxed again in the learned potential, since phonons need a structure at rest in the forces that are used. Its volume went from 37.301 to 36.294 Å³ per atom, a change of −2.7%, and the furthest that an atom moved within the cell was 0.088 Å. The conventional cell is then a = 6.040, b = 7.570 and c = 17.475 Å, with α = 82.6°, β = 80.8° and γ = 67.3°.

The force constants come from moving each of the 20 atoms of the primitive cell by ±0.02 Å along three axes, in a supercell of 160 atoms whose shortest repeat is 18.3 Å. On a mesh of 14×12×4 wave vectors, which avoids Γ, the frequencies reach 9.61 THz and average 3.00 THz. The lowest is 0.08 THz, so none is imaginary.

The mesh's modes are spread as follows, per atom of the crystal. Each mode is divided among the elements by their shares of its kinetic energy.

| Frequency (THz) | All | Li | Ag | In | I | Au |
| --- | --- | --- | --- | --- | --- | --- |
| 0.00 to 0.32 | 0.0161 | 0.0001 | 0.0016 | 0.0015 | 0.0102 | 0.0027 |
| 0.32 to 0.64 | 0.1674 | 0.0007 | 0.0195 | 0.0117 | 0.1010 | 0.0344 |
| 0.64 to 0.96 | 0.4183 | 0.0018 | 0.0552 | 0.0306 | 0.2447 | 0.0860 |
| 0.96 to 1.28 | 0.4100 | 0.0016 | 0.0385 | 0.0253 | 0.2761 | 0.0684 |
| 1.28 to 1.60 | 0.3183 | 0.0038 | 0.0342 | 0.0184 | 0.2178 | 0.0442 |
| 1.60 to 1.92 | 0.2274 | 0.0016 | 0.0105 | 0.0338 | 0.1748 | 0.0067 |
| 1.92 to 2.24 | 0.0757 | 0.0006 | 0.0085 | 0.0031 | 0.0626 | 0.0010 |
| 2.24 to 2.56 | 0.1196 | 0.0002 | 0.0095 | 0.0008 | 0.1077 | 0.0014 |
| 2.56 to 2.88 | 0.1472 | 0.0001 | 0.0423 | 0.0013 | 0.1028 | 0.0007 |
| 2.88 to 3.21 | 0.1000 | 0.0000 | 0.0276 | 0.0007 | 0.0711 | 0.0006 |
| 3.53 to 3.85 | 0.1000 | 0.0000 | 0.0476 | 0.0003 | 0.0513 | 0.0007 |
| 3.85 to 4.17 | 0.1000 | 0.0001 | 0.0023 | 0.0000 | 0.0975 | 0.0000 |
| 4.49 to 4.81 | 0.1000 | 0.0001 | 0.0020 | 0.0001 | 0.0977 | 0.0000 |
| 5.13 to 5.45 | 0.0851 | 0.0005 | 0.0001 | 0.0461 | 0.0384 | 0.0000 |
| 5.45 to 5.77 | 0.1149 | 0.0007 | 0.0001 | 0.0638 | 0.0501 | 0.0001 |
| 5.77 to 6.09 | 0.1000 | 0.0005 | 0.0001 | 0.0599 | 0.0391 | 0.0003 |
| 6.09 to 6.41 | 0.1000 | 0.0008 | 0.0004 | 0.0005 | 0.0461 | 0.0523 |
| 6.73 to 7.05 | 0.0500 | 0.0478 | 0.0000 | 0.0004 | 0.0018 | 0.0000 |
| 7.37 to 7.69 | 0.0143 | 0.0132 | 0.0000 | 0.0001 | 0.0008 | 0.0001 |
| 7.69 to 8.01 | 0.0176 | 0.0165 | 0.0000 | 0.0001 | 0.0009 | 0.0001 |
| 8.01 to 8.33 | 0.0182 | 0.0172 | 0.0000 | 0.0001 | 0.0008 | 0.0000 |
| 8.33 to 8.65 | 0.0500 | 0.0480 | 0.0000 | 0.0004 | 0.0016 | 0.0000 |
| 8.97 to 9.29 | 0.0661 | 0.0635 | 0.0000 | 0.0004 | 0.0022 | 0.0000 |
| 9.29 to 9.62 | 0.0839 | 0.0806 | 0.0000 | 0.0003 | 0.0029 | 0.0001 |

#### Heat capacity and entropy

With x = hν/kT, a mode adds k·x²eˣ/(eˣ − 1)² to the heat capacity, k[x/(eˣ − 1) − ln(1 − e⁻ˣ)] to the entropy, and hν/2 + kT ln(1 − e⁻ˣ) to the free energy. These are averaged over the mesh, and given per atom. The mean square frequency is 15.30 THz², which corresponds to a Debye temperature of (h/k)·√(5⟨ν²⟩/3) = 242 K.

| T (K) | Free energy (meV) | Energy (meV) | Entropy (k) | Cv (k) | Cv (J/(g K)) |
| --- | --- | --- | --- | --- | --- |
| 0 | 18.64 | 18.64 | 0.0000 | 0.0000 | 0.0000 |
| 30 | 17.64 | 20.26 | 1.0135 | 1.3324 | 0.0933 |
| 40 | 16.59 | 21.54 | 1.4368 | 1.6092 | 0.1126 |
| 50 | 15.18 | 23.02 | 1.8195 | 1.8206 | 0.1274 |
| 75 | 10.35 | 27.37 | 2.6340 | 2.1929 | 0.1535 |
| 100 | 3.94 | 32.37 | 3.2997 | 2.4292 | 0.1700 |
| 125 | −3.79 | 37.78 | 3.8595 | 2.5829 | 0.1808 |
| 150 | −12.64 | 43.46 | 4.3401 | 2.6856 | 0.1880 |
| 200 | −33.11 | 55.33 | 5.1312 | 2.8063 | 0.1964 |
| 250 | −56.63 | 67.57 | 5.7649 | 2.8701 | 0.2009 |
| 300 | −82.63 | 80.02 | 6.2918 | 2.9073 | 0.2035 |
| 350 | −110.74 | 92.60 | 6.7418 | 2.9307 | 0.2051 |
| 400 | −140.65 | 105.26 | 7.1342 | 2.9462 | 0.2062 |
| 450 | −172.15 | 117.98 | 7.4819 | 2.9571 | 0.2070 |
| 500 | −205.07 | 130.74 | 7.7939 | 2.9649 | 0.2075 |
| 600 | −274.64 | 156.34 | 8.3355 | 2.9753 | 0.2082 |
| 700 | −348.49 | 182.01 | 8.7946 | 2.9816 | 0.2087 |
| 800 | −426.04 | 207.72 | 9.1931 | 2.9858 | 0.2090 |
| 900 | −506.80 | 233.46 | 9.5449 | 2.9886 | 0.2092 |
| 1000 | −590.43 | 259.23 | 9.8599 | 2.9906 | 0.2093 |

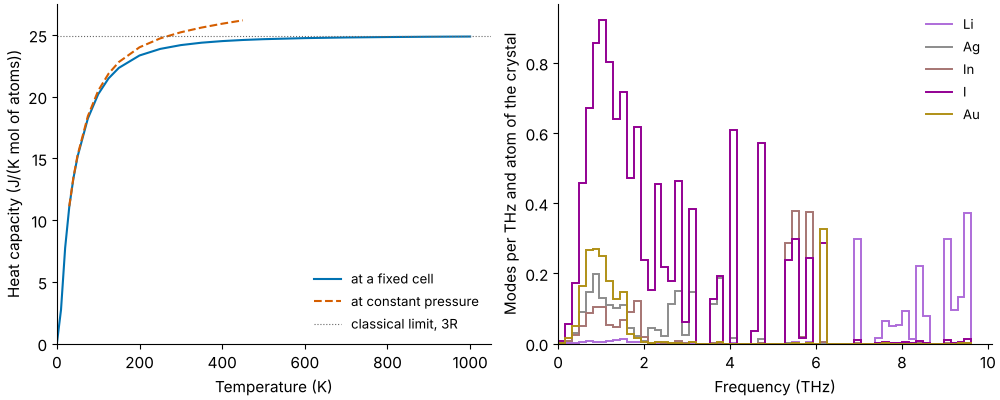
The lattice's heat capacity in S101 (left), and the density of the phonons from which it comes, divided among the elements by their shares of each mode's kinetic energy (right). The curve at constant pressure ends before the strain from warming passes 1.7% in the mean or 3% in one direction.

#### Stiffness

The cell was strained by ±0.6% in each of the six Voigt directions, with shears as engineering strains, and its atoms were relaxed each time. x, y and z are the Cartesian axes in which the conventional cell's unit vectors are a = (1.000, 0.000, 0.000), b = (0.385, 0.923, 0.000), c = (0.160, 0.073, 0.984). Stresses are in GPa, and positive in tension.

| Strain | xx | yy | zz | yz | xz | xy | Energy (meV/atom) | Largest shift (Å) |
| --- | --- | --- | --- | --- | --- | --- | --- | --- |
| +xx | 0.094 | 0.065 | 0.067 | 0.003 | 0.005 | 0.000 | 0.065 | 0.010 |
| −xx | −0.099 | −0.070 | −0.070 | −0.003 | −0.006 | 0.000 | 0.066 | 0.010 |
| +yy | 0.066 | 0.097 | 0.046 | 0.006 | 0.000 | 0.001 | 0.067 | 0.011 |
| −yy | −0.070 | −0.105 | −0.049 | −0.007 | −0.001 | −0.001 | 0.070 | 0.012 |
| +zz | 0.067 | 0.046 | 0.108 | −0.001 | 0.000 | −0.002 | 0.075 | 0.012 |
| −zz | −0.070 | −0.049 | −0.117 | 0.002 | 0.001 | 0.002 | 0.078 | 0.012 |
| +yz | 0.002 | 0.007 | −0.002 | 0.031 | 0.002 | 0.000 | 0.021 | 0.007 |
| −yz | −0.003 | −0.007 | 0.001 | −0.031 | −0.003 | 0.000 | 0.021 | 0.007 |
| +xz | 0.004 | 0.000 | −0.001 | 0.002 | 0.049 | −0.006 | 0.033 | 0.011 |
| −xz | −0.006 | −0.001 | 0.000 | −0.003 | −0.049 | 0.005 | 0.033 | 0.011 |
| +xy | −0.001 | 0.000 | −0.003 | 0.001 | −0.005 | 0.050 | 0.034 | 0.009 |
| −xy | −0.001 | −0.002 | 0.002 | 0.000 | 0.005 | −0.050 | 0.034 | 0.010 |

Each column of the stiffness is the difference between two such stresses over 0.012. So C₁₁ = (0.094 − (−0.099))/0.012 = 16.1 GPa. Making the matrix symmetric and giving it the relaxed structure's symmetry changes no entry by more than 0.1 GPa.

| C (GPa) | xx | yy | zz | yz | xz | xy |
| --- | --- | --- | --- | --- | --- | --- |
| xx | 16.1 | 11.3 | 11.4 | 0.5 | 0.9 | 0.0 |
| yy | 11.3 | 16.9 | 7.9 | 1.1 | 0.1 | 0.1 |
| zz | 11.4 | 7.9 | 18.7 | −0.2 | −0.1 | −0.4 |
| yz | 0.5 | 1.1 | −0.2 | 5.2 | 0.4 | 0.1 |
| xz | 0.9 | 0.1 | −0.1 | 0.4 | 8.2 | −0.9 |
| xy | 0.0 | 0.1 | −0.4 | 0.1 | −0.9 | 8.3 |

Its least eigenvalue is 3.9 GPa, so it resists every strain. Its inverse is the compliance S, and one over the sum of S's upper left nine entries is the static bulk modulus under even pressure, 12.4 GPa.

#### Grüneisen parameters

The force constants were calculated again in each of the twelve strained cells. A mode with eigenvector e and angular frequency ω then has γᵢ = −⟨e|∂D/∂εᵢ|e⟩/(2ω²) = −∂ln ω/∂εᵢ, where D is the dynamical matrix, and its volume parameter is the mean of γ along x, y and z. The optical modes at Γ are these. Modes within 0.005 THz share their mean. No separate long-range electric term is added to the phonons, so the splitting of longitudinal from transverse optical modes is missing at Γ and rough near it.

| Mode | THz | Mostly | γ xx | γ yy | γ zz | γ volume |
| --- | --- | --- | --- | --- | --- | --- |
| 4 | 0.51 | I 51% | 1.47 | 2.05 | 1.47 | 1.66 |
| 5 | 0.54 | I 72% | 3.57 | 3.03 | 1.54 | 2.71 |
| 6 | 0.66 | I 70% | 3.37 | 2.98 | 2.97 | 3.11 |
| 7 | 0.68 | I 51% | 2.53 | 1.72 | 1.17 | 1.81 |
| 8 | 0.79 | I 52% | 2.22 | 2.08 | 0.45 | 1.58 |
| 9 | 0.85 | I 78% | 3.20 | 1.37 | 5.64 | 3.40 |
| 10 | 0.86 | I 41% | 1.66 | 2.78 | 0.54 | 1.66 |
| 11 | 0.88 | I 75% | 2.31 | 3.89 | 1.63 | 2.61 |
| 12 | 0.90 | I 42% | 1.76 | 2.37 | 2.46 | 2.20 |
| 13 | 1.02 | I 53% | 2.35 | 2.30 | 1.93 | 2.20 |
| 14 | 1.05 | I 63% | 2.85 | 3.41 | −0.14 | 2.04 |
| 15 | 1.06 | I 53% | 1.67 | 1.06 | 1.39 | 1.37 |
| 16 | 1.16 | I 75% | 3.02 | 1.37 | 4.15 | 2.85 |
| 17 | 1.18 | I 81% | 2.36 | 1.64 | 3.03 | 2.34 |
| 18 | 1.21 | I 40% | 0.55 | 0.94 | −0.19 | 0.44 |
| 19 | 1.23 | I 66% | 2.18 | 1.66 | 1.34 | 1.72 |
| 20 | 1.34 | I 90% | 2.68 | 2.20 | 3.08 | 2.65 |
| 21 | 1.40 | I 53% | 1.95 | 1.39 | −0.15 | 1.06 |
| 22 | 1.46 | I 65% | 1.03 | 0.64 | 0.79 | 0.82 |
| 23 | 1.50 | I 65% | 1.18 | 1.29 | 0.92 | 1.13 |
| 24 | 1.53 | I 52% | 1.91 | 1.46 | −0.15 | 1.08 |
| 25 | 1.55 | I 68% | 1.12 | 0.93 | 0.17 | 0.74 |
| 26 | 1.56 | I 94% | 1.79 | 0.68 | 1.26 | 1.24 |
| 27 | 1.62 | I 89% | 1.81 | 0.74 | 1.30 | 1.28 |
| 28 | 1.64 | I 75% | 1.20 | 0.70 | 1.24 | 1.05 |
| 29 | 1.68 | I 68% | 0.83 | 0.72 | −0.25 | 0.44 |
| 30 | 1.74 | I 77% | 0.49 | 0.60 | 0.94 | 0.68 |
| 31 | 1.78 | I 73% | 0.53 | 0.67 | 0.36 | 0.52 |
| 32 | 1.91 | I 90% | 0.73 | 0.95 | 0.93 | 0.87 |
| 33 | 2.24 | I 91% | 1.02 | 1.11 | 0.83 | 0.99 |
| 34 | 2.31 | I 82% | 0.15 | 0.80 | 0.12 | 0.36 |
| 35 | 2.36 | I 99% | 0.94 | 1.33 | 1.25 | 1.17 |
| 36 | 2.60 | I 59% | 0.33 | 1.09 | 1.27 | 0.90 |
| 37 | 2.79 | I 82% | 1.82 | 1.29 | 1.11 | 1.41 |
| 38 | 2.80 | I 71% | 2.14 | 1.49 | 1.06 | 1.56 |
| 39 | 3.06 | I 72% | 1.14 | 0.97 | 0.99 | 1.03 |
| 40 | 3.11 | I 66% | 0.32 | 0.66 | 1.39 | 0.79 |
| 41 | 3.71 | I 52% | 0.38 | 0.86 | 1.20 | 0.81 |
| 42 | 3.71 | Ag 50% | 0.38 | 0.86 | 1.20 | 0.81 |
| 43 | 4.10 | I 99% | 0.34 | 0.35 | 0.27 | 0.32 |
| 44 | 4.11 | I 99% | 0.34 | 0.37 | 0.34 | 0.35 |
| 45 | 4.66 | I 100% | 0.53 | 0.27 | 0.33 | 0.38 |
| 46 | 4.71 | I 96% | 0.55 | 0.38 | 0.38 | 0.44 |
| 47 | 5.30 | In 53% | 0.02 | 0.45 | 0.36 | 0.28 |
| 48 | 5.32 | In 53% | 0.01 | 0.45 | 0.41 | 0.29 |
| 49 | 5.48 | In 55% | 0.44 | 0.32 | −0.05 | 0.24 |
| 50 | 5.65 | In 57% | 0.48 | 0.24 | 0.10 | 0.28 |
| 51 | 5.79 | In 60% | 0.52 | 0.25 | 0.46 | 0.41 |
| 52 | 5.88 | In 60% | 0.46 | 0.31 | 0.33 | 0.37 |
| 53 | 6.18 | Au 52% | 0.40 | 0.26 | 0.21 | 0.29 |
| 54 | 6.19 | Au 53% | 0.38 | 0.24 | 0.27 | 0.30 |
| 55 | 7.02 | Li 96% | 0.41 | 1.03 | 1.71 | 1.05 |
| 56 | 7.50 | Li 92% | 0.13 | 0.91 | 1.76 | 0.93 |
| 57 | 8.61 | Li 96% | 1.13 | 0.82 | 0.86 | 0.94 |
| 58 | 8.98 | Li 96% | 1.36 | 1.06 | 1.78 | 1.40 |
| 59 | 9.42 | Li 95% | 1.28 | 1.00 | 1.58 | 1.29 |
| 60 | 9.52 | Li 97% | 1.16 | 0.78 | 1.02 | 0.99 |

Over the whole mesh, with the branches numbered by frequency at each wave vector:

| Branch | Range (THz) | Mean γ | Its standard deviation | Heat capacity at 300 K (k) | Mostly |
| --- | --- | --- | --- | --- | --- |
| 1 | 0.08 to 0.61 | 1.65 | 1.08 | 0.988 | I 62% |
| 2 | 0.10 to 0.66 | 2.07 | 0.99 | 0.999 | I 61% |
| 3 | 0.19 to 0.68 | 2.02 | 0.79 | 0.999 | I 59% |
| 4 | 0.39 to 0.71 | 2.16 | 0.59 | 0.999 | I 57% |
| 5 | 0.46 to 0.75 | 2.23 | 0.64 | 0.999 | I 58% |
| 6 | 0.57 to 0.79 | 2.05 | 0.54 | 0.999 | I 57% |
| 7 | 0.63 to 0.82 | 2.13 | 0.55 | 0.999 | I 55% |
| 8 | 0.73 to 0.86 | 2.16 | 0.50 | 0.999 | I 60% |
| 9 | 0.78 to 0.90 | 2.25 | 0.53 | 0.998 | I 58% |
| 10 | 0.83 to 0.93 | 2.07 | 0.44 | 0.998 | I 56% |
| 11 | 0.86 to 0.96 | 2.11 | 0.38 | 0.998 | I 62% |
| 12 | 0.89 to 0.98 | 2.10 | 0.36 | 0.998 | I 63% |
| 13 | 0.92 to 1.01 | 1.99 | 0.31 | 0.998 | I 64% |
| 14 | 0.95 to 1.05 | 1.89 | 0.34 | 0.998 | I 63% |
| 15 | 1.00 to 1.08 | 1.78 | 0.34 | 0.998 | I 64% |
| 16 | 1.03 to 1.15 | 1.96 | 0.49 | 0.998 | I 67% |
| 17 | 1.08 to 1.19 | 1.76 | 0.28 | 0.997 | I 73% |
| 18 | 1.12 to 1.24 | 1.69 | 0.40 | 0.997 | I 75% |
| 19 | 1.14 to 1.27 | 1.37 | 0.56 | 0.997 | I 69% |
| 20 | 1.18 to 1.35 | 1.16 | 0.63 | 0.997 | I 66% |
| 21 | 1.22 to 1.42 | 1.19 | 0.35 | 0.996 | I 62% |
| 22 | 1.25 to 1.47 | 1.17 | 0.36 | 0.996 | I 67% |
| 23 | 1.28 to 1.50 | 1.32 | 0.40 | 0.996 | I 70% |
| 24 | 1.34 to 1.55 | 1.48 | 0.33 | 0.996 | I 70% |
| 25 | 1.37 to 1.58 | 1.42 | 0.37 | 0.995 | I 69% |
| 26 | 1.46 to 1.61 | 1.44 | 0.43 | 0.995 | I 67% |
| 27 | 1.52 to 1.65 | 1.05 | 0.34 | 0.995 | I 74% |
| 28 | 1.61 to 1.76 | 0.95 | 0.16 | 0.994 | I 73% |
| 29 | 1.68 to 1.85 | 0.61 | 0.10 | 0.993 | I 75% |
| 30 | 1.74 to 1.88 | 0.66 | 0.12 | 0.993 | I 78% |
| 31 | 1.77 to 1.92 | 0.69 | 0.08 | 0.993 | I 80% |
| 32 | 1.90 to 2.07 | 0.80 | 0.07 | 0.992 | I 88% |
| 33 | 2.07 to 2.28 | 0.82 | 0.34 | 0.990 | I 82% |
| 34 | 2.24 to 2.39 | 0.94 | 0.32 | 0.989 | I 88% |
| 35 | 2.35 to 2.57 | 1.02 | 0.13 | 0.987 | I 94% |
| 36 | 2.53 to 2.72 | 0.85 | 0.06 | 0.985 | I 58% |
| 37 | 2.78 to 2.82 | 1.44 | 0.04 | 0.984 | I 74% |
| 38 | 2.79 to 2.86 | 1.41 | 0.05 | 0.983 | I 74% |
| 39 | 3.02 to 3.10 | 0.84 | 0.11 | 0.980 | I 71% |
| 40 | 3.11 to 3.16 | 0.79 | 0.06 | 0.979 | I 71% |
| 41 | 3.60 to 3.71 | 0.79 | 0.01 | 0.972 | I 53% |
| 42 | 3.71 to 3.74 | 0.77 | 0.04 | 0.971 | I 50% |
| 43 | 4.10 to 4.13 | 0.37 | 0.02 | 0.965 | I 98% |
| 44 | 4.10 to 4.13 | 0.37 | 0.02 | 0.965 | I 97% |
| 45 | 4.65 to 4.66 | 0.34 | 0.02 | 0.955 | I 100% |
| 46 | 4.66 to 4.71 | 0.42 | 0.01 | 0.954 | I 96% |
| 47 | 5.30 to 5.45 | 0.27 | 0.01 | 0.940 | In 54% |
| 48 | 5.32 to 5.47 | 0.26 | 0.02 | 0.940 | In 54% |
| 49 | 5.46 to 5.57 | 0.24 | 0.03 | 0.938 | In 55% |
| 50 | 5.47 to 5.65 | 0.23 | 0.02 | 0.937 | In 56% |
| 51 | 5.80 to 5.90 | 0.40 | 0.02 | 0.930 | In 60% |
| 52 | 5.83 to 5.92 | 0.39 | 0.02 | 0.929 | In 60% |
| 53 | 6.17 to 6.20 | 0.29 | 0.00 | 0.922 | Au 52% |
| 54 | 6.19 to 6.23 | 0.30 | 0.00 | 0.922 | Au 53% |
| 55 | 7.01 to 7.04 | 1.03 | 0.01 | 0.901 | Li 96% |
| 56 | 7.51 to 8.19 | 0.88 | 0.03 | 0.878 | Li 94% |
| 57 | 8.34 to 8.60 | 1.00 | 0.03 | 0.861 | Li 96% |
| 58 | 8.98 to 9.09 | 1.37 | 0.02 | 0.843 | Li 96% |
| 59 | 9.22 to 9.60 | 1.10 | 0.07 | 0.832 | Li 96% |
| 60 | 9.47 to 9.61 | 1.20 | 0.09 | 0.827 | Li 96% |

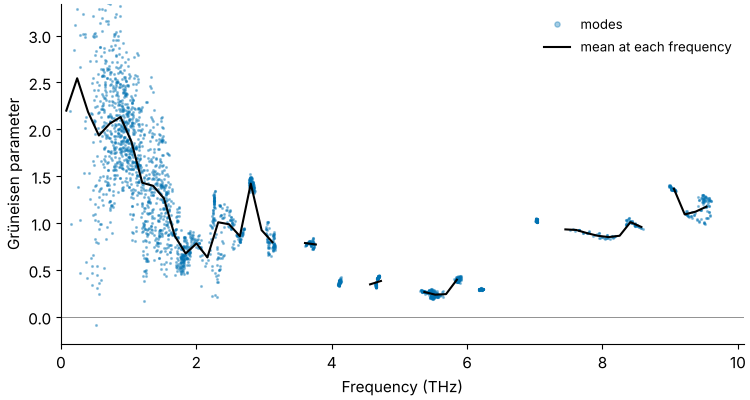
The volume Grüneisen parameters of 2,500 modes of S101 picked at random from the mesh, of which 9 lie outside the plot. A positive one softens as the crystal swells. Modes with a negative one hold 0.1% of the heat capacity at 300 K.

#### Expansion to first order

Warming at a fixed cell builds up a thermal pressure, positive in compression, whose slope with temperature is Σ c·γᵢ/V over the modes, where c is a mode's heat capacity. Letting the cell yield turns that into α = S·Σ c·γ/V. At 300 K, Cv = 2.9073 k per atom and V = 36.294 Å³ per atom, so Cv/V = 1.1060 MPa/K.

| Direction | γ, weighted by heat capacity | Thermal pressure's slope (MPa/K) | α (10⁻⁶/K) |
| --- | --- | --- | --- |
| xx | 1.219 | 1.349 | 23.79 |
| yy | 1.272 | 1.407 | 51.17 |
| zz | 1.120 | 1.238 | 31.06 |
| yz | 0.161 | 0.179 | 19.79 |
| xz | 0.193 | 0.213 | 25.51 |
| xy | 0.207 | 0.229 | 30.70 |

The first three add up to a volume coefficient of 106.0×10⁻⁶/K, and the shears are engineering strains. The tensor's principal values are 12.7, 28.9, 64.4×10⁻⁶/K. Zero-point motion alone swells the static cell by 0.57% in volume. The heat capacity at constant pressure adds T·V·α·C·α, which is 0.1250 k per atom at 300 K.

| T (K) | γ = αBV/Cv | α along a (10⁻⁶/K) | along b | along c | α volume | Volume over the static one (%) | Cp (J/(K mol of atoms)) |
| --- | --- | --- | --- | --- | --- | --- | --- |
| 30 | 1.598 | 16.03 | 40.67 | 19.26 | 65.30 | 0.670 | 11.121 |
| 40 | 1.511 | 19.29 | 45.28 | 21.85 | 74.54 | 0.741 | 13.452 |
| 50 | 1.444 | 20.98 | 48.21 | 23.81 | 80.60 | 0.818 | 15.243 |
| 75 | 1.334 | 22.65 | 52.33 | 27.44 | 89.69 | 1.032 | 18.425 |
| 100 | 1.276 | 23.18 | 54.45 | 30.12 | 95.00 | 1.264 | 20.481 |
| 125 | 1.243 | 23.40 | 55.68 | 32.08 | 98.47 | 1.506 | 21.854 |
| 150 | 1.224 | 23.53 | 56.46 | 33.48 | 100.81 | 1.755 | 22.803 |
| 200 | 1.204 | 23.67 | 57.32 | 35.23 | 103.62 | 2.267 | 23.997 |
| 250 | 1.195 | 23.75 | 57.76 | 36.20 | 105.13 | 2.789 | 24.716 |
| 300 | 1.189 | 23.79 | 58.01 | 36.77 | 106.02 | 3.317 | 25.212 |
| 350 | 1.186 | 23.82 | 58.17 | 37.14 | 106.58 | 3.849 | 25.591 |
| 400 | 1.184 | 23.84 | 58.27 | 37.38 | 106.96 | 4.383 | 25.905 |
| 450 | 1.183 | 23.85 | 58.34 | 37.55 | 107.22 | 4.918 | 26.178 |

Under 30 K the mesh is too coarse for the few modes that count. By 500 K the strain from warming has passed 1.7% in the mean or 3% in one direction, and a theory of first order gives no value.

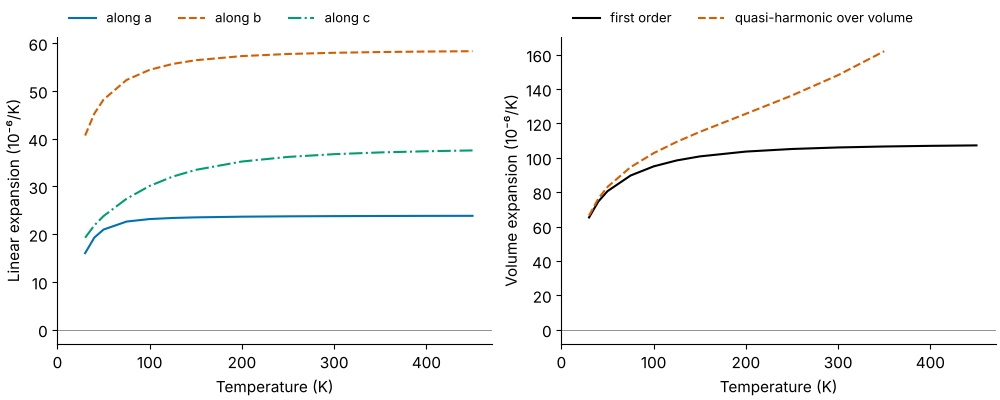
The coefficients of thermal expansion of S101, along the conventional cell's axes to first order (left) and of its volume (right). The first-order curves end before the strain from warming passes 1.7% in the mean or 3% in one direction. The quasi-harmonic curve ends where its least free energy leaves the volumes in the fit, or at 1,000 K.

#### The quasi-harmonic approximation over volume

At each of these volumes the cell's shape and the atoms were relaxed in the static potential, and the phonons were calculated again. Energies are in meV per atom, the static one being measured from the static minimum.

| Change (%) | Volume (Å³/atom) | Static energy | Static pressure (GPa) | Lowest mode (THz) | Mean (THz) | Phonons' free energy at 0 K | 300 K | 600 K | 900 K | In the fit |
| --- | --- | --- | --- | --- | --- | --- | --- | --- | --- | --- |
| −3.5 | 35.023 | 1.92 | 0.512 | 0.08 | 3.100 | 19.23 | −79.53 | −268.55 | −497.71 | yes |
| −2.0 | 35.568 | 0.60 | 0.273 | 0.08 | 3.058 | 18.97 | −80.78 | −271.00 | −501.36 | yes |
| −1.0 | 35.931 | 0.14 | 0.130 | 0.08 | 3.031 | 18.80 | −81.69 | −272.78 | −504.02 | yes |
| 0.0 | 36.294 | 0.00 | 0.000 | 0.08 | 3.004 | 18.64 | −82.64 | −274.64 | −506.80 | yes |
| 1.0 | 36.657 | 0.14 | −0.118 | 0.08 | 2.979 | 18.48 | −83.57 | −276.47 | −509.54 | yes |
| 2.0 | 37.020 | 0.53 | −0.225 | 0.07 | 2.955 | 18.33 | −84.42 | −278.15 | −512.03 | yes |
| 3.5 | 37.564 | 1.54 | −0.365 | 0.06 | 2.922 | 18.13 | −85.77 | −280.79 | −515.98 | yes |
| 5.0 | 38.108 | 2.98 | −0.483 | 0.04 | 2.892 | 17.94 | −87.10 | −283.42 | −519.92 | yes |
| 7.0 | 38.834 | 5.47 | −0.608 | 0.04i | 2.856 | 17.72 | −88.75 | −286.68 | −524.80 | no |
| 9.5 | 39.742 | 9.25 | −0.722 | 0.08i | 2.820 | 17.49 | −90.67 | −290.44 | −530.38 | no |

Modes that are imaginary or under 0.1 THz are left out of the sums, and take their entropy with them. So the fit uses the longest run of volumes round the static one in which a real lowest mode keeps a third of its frequency, the share that is left out changes by under 0.05%, the cell relaxed, and the results lie on smooth curves.

The static energy is fitted by a third-order Birch–Murnaghan curve, which gives the calculated pressures within 0.01 GPa, and the phonons' free energy by a parabola, which misses it at 300 K by at most 0.052 meV per atom. Their sum F is least at the equilibrium volume. There B = V·∂²F/∂V², α = (∂s/∂V)/B with s the entropy, and Cp = Cv + T·V·B·α².

| T (K) | Volume (Å³/atom) | B (GPa) | α volume (10⁻⁶/K) | The same to first order | Cp (J/(K mol of atoms)) |
| --- | --- | --- | --- | --- | --- |
| 0 | 36.4981 | 12.1 | 0.0 | 0.0 | 0.000 |
| 50 | 36.5906 | 11.7 | 83.1 | 80.6 | 15.279 |
| 75 | 36.6724 | 11.4 | 94.6 | 89.7 | 18.455 |
| 100 | 36.7634 | 11.1 | 102.7 | 95.0 | 20.512 |
| 125 | 36.8606 | 10.8 | 109.3 | 98.5 | 21.889 |
| 150 | 36.9647 | 10.5 | 115.1 | 100.8 | 22.847 |
| 200 | 37.1876 | 9.9 | 125.6 | 103.6 | 24.079 |
| 250 | 37.4321 | 9.3 | 136.3 | 105.1 | 24.872 |
| 300 | 37.6989 | 8.6 | 148.1 | 106.0 | 25.491 |
| 350 | 37.9912 | 7.9 | 162.0 | 106.6 | 26.057 |

By 400 K the least free energy has left the volumes in the fit, and no value is given.

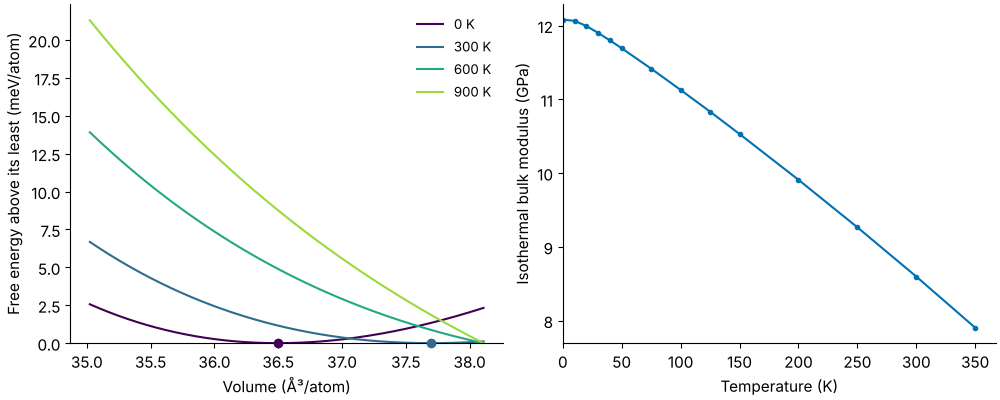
The fitted quasi-harmonic free energy of S101 against volume, each curve measured from its own lowest value, with a dot on each minimum that lies inside the range (left). The bulk modulus is the curvature at the minimum (right).

#### Error bars

The first-order calculation was repeated with a supercell of 100 atoms, a mesh of 10×8×4 and strains of ±1.0%. Its lowest mode is 0.06i THz. At 300 K the two runs give the following.

| Run | α along a (10⁻⁶/K) | along b | along c | α volume | γ = αBV/Cv | Static B (GPa) | Cp (J/(K mol of atoms)) | Entropy (J/(K mol of atoms)) |
| --- | --- | --- | --- | --- | --- | --- | --- | --- |
| Main | 23.79 | 58.01 | 36.77 | 106.02 | 1.19 | 12.41 | 25.21 | 52.31 |
| Repeated | 12.26 | 64.17 | 39.55 | 106.19 | 1.19 | 12.41 | 25.22 | 52.31 |

The fit over volume was repeated without an outer volume.

| Fit | B (GPa) | α volume (10⁻⁶/K) |
| --- | --- | --- |
| All volumes | 8.60 | 148.11 |
| Without the smallest | 9.09 | 137.31 |

| Value | Source | Arithmetic | Change |
| --- | --- | --- | --- |
| Volume expansion, first order (10⁻⁶/K) | supercell, mesh and strain | 106.19 − 106.02 | 0.17 |
| Volume expansion, first order (10⁻⁶/K) | the two theories | 148.11 − 106.02 | 42.09 |
| Volume expansion, quasi-harmonic over volume (10⁻⁶/K) | the two theories | 106.02 − 148.11 | −42.09 |
| Volume expansion, quasi-harmonic over volume (10⁻⁶/K) | the fit's range | 137.31 − 148.11 | −10.80 |
| Grüneisen parameter, αBV/Cv | supercell, mesh and strain | 1.19 − 1.19 | 0.00 |
| Grüneisen parameter, αBV/Cv | the two theories | 42.09 × 0.0112, which is BV/Cv in 10⁶ K | 0.47 |
| Cp (J/(K mol of atoms)) | supercell, mesh and strain | 25.22 − 25.21 | 0.01 |
| Cp (J/(K mol of atoms)) | the expansion's bar | 2 × 42.09/106.02 × 1.04, which is Cp − Cv | 0.83 |
| Vibrational entropy (J/(K mol of atoms)) | supercell, mesh and strain | 52.31 − 52.31 | 0.00 |
| Static bulk modulus (GPa) | supercell, mesh and strain | 12.41 − 12.41 | 0.00 |
| Bulk modulus, quasi-harmonic over volume (GPa) | the fit's range | 9.09 − 8.60 | 0.49 |

A value's bar is the root of the sum of the squares of its changes, and at least one in the last place that is printed.

### The polymorph's values

| At 300 K | Value | Error bar | The bar covers |
| --- | --- | --- | --- |
| Volume expansion, first order (10⁻⁶/K) | 106.0 | ±42.1 | supercell, mesh and strain; the two theories |
| Volume expansion, quasi-harmonic over volume (10⁻⁶/K) | 148.1 | ±43.5 | the two theories; the fit's range |
| Grüneisen parameter, αBV/Cv | 1.19 | ±0.47 | supercell, mesh and strain; the two theories |
| Cp (J/(K mol of atoms)) | 25.21 | ±0.83 | supercell, mesh and strain; the expansion's bar |
| Vibrational entropy (J/(K mol of atoms)) | 52.31 | ±0.01 | supercell, mesh and strain |
| Static bulk modulus (GPa) | 12.4 | ±0.1 | supercell, mesh and strain |
| Bulk modulus, quasi-harmonic over volume (GPa) | 8.6 | ±0.5 | the fit's range |
| Cp (J/(g K)) | 0.212 | ±0.007 | supercell, mesh and strain; the expansion's bar |
| Debye temperature of the hot limit, from the mean square frequency (K) | 242 | not calculated | nothing |

The linear expansion of S101 at 300 K, to first order and in 10⁻⁶/K, is:

| Run | Along a | Along b | Along c | Least principal value | Middle | Greatest |
| --- | --- | --- | --- | --- | --- | --- |
| Main | 23.8 | 58.0 | 36.8 | 12.7 | 28.9 | 64.4 |
| Repeated with other settings | 12.3 | 64.2 | 39.6 | 4.4 | 31.1 | 70.7 |

As a test, six supercells were drawn from the harmonic phonons' own distribution of displacements, with zero-point motion. This is the rms force that the harmonic constants miss in them, as a share of the whole, at the first of 100, 300 and 600 K where it passes 40%. A large share need not shift an element's mean frequency much.

| T (K) | All atoms of S101 | Li | Ag | In | I | Au |
| --- | --- | --- | --- | --- | --- | --- |
| 300 | 39% | 39% | 66% | 30% | 36% | 35% |
| 600 | 77% | 53% | 94% | 39% | 54% | 63% |

No bar covers anharmonicity beyond the quasi-harmonic level or the functional's error. In S101 77% of the rms force at 600 K isn't harmonic, so its values at that temperature and above are rough. For Ag in S101 66% of the rms force isn't harmonic at 300 K, so that element's motion is rough from there. No separate long-range electric term is added to the phonons, so the splitting of longitudinal from transverse optical modes is missing at Γ and rough near it. Values above room temperature assume that the phase survives.

## Thermal conductivity of the lattice of polymorph S101

The phonons here are calculated in the learned interatomic potential that was used for the structure search.

Phonons carry heat in two ways. Each mode travels as a particle until it is scattered, which gives κ = Σ c·v·v·τ/V from its heat capacity c, group velocity v and lifetime τ. Where branches lie closer together than their widths, heat also passes between them like a wave. That second part, the coherence, comes from the terms of the Green–Kubo formula that join two different branches at one wave vector, each weighted by a Lorentzian of their difference in frequency with the sum of their widths. It is negligible in simple crystals, but its share grows with temperature, and it can dominate in large or soft cells. Both need the modes' widths, and so the cubic part of the energy.

### Polymorph S101

The structure (20 atoms in the primitive cell) is at rest in the potential, and its harmonic constants come from a supercell of 160 atoms.

#### How anharmonic it is

Six supercells were drawn at each temperature from the harmonic phonons' own distribution of displacements, with zero-point motion and without modes under 0.3 THz. The measure is the rms of the force that the harmonic constants miss, over the rms of the whole force. Perturbation theory is taken here to be rough where that passes 0.4.

| T (K) | All atoms | Li | Ag | In | I | Au |
| --- | --- | --- | --- | --- | --- | --- |
| 100 | 0.223 | 0.302 | 0.330 | 0.176 | 0.217 | 0.207 |
| 300 | 0.391 | 0.388 | 0.661 | 0.299 | 0.363 | 0.351 |
| 600 | 0.770 | 0.530 | 0.943 | 0.388 | 0.540 | 0.629 |

#### Third-order force constants

Each atom of the primitive cell was moved by ±0.03 Å along each axis, together with each atom within 6.89 Å of it, in a supercell of 120 atoms. That took 26,856 supercells. From the force F on a third atom, Φ = −[F(+,+) − F(+,−) − F(−,+) + F(−,−)]/(4h²), where h is the step. The constants were kept for the 13,814 ordered sets of three atoms, the first in the primitive cell, that all lie within that range of one another. They should not depend on the order of the three, and averaging over the orders changed them by 0.50%. They should also sum to zero over any one atom, since moving the whole crystal costs nothing. The cut-off breaks that rule slightly, and restoring it changed them by 0.42%.

#### Widths

A mode decays into two others, or merges with one, at a rate given by the golden rule, and its width is that rate over 2π. The sum runs over a mesh of 297 wave vectors, of which 149 are distinct, with tetrahedra for the conservation of energy. Natural isotopes add a width that doesn't depend on temperature. Widths here are full widths in THz, and a lifetime is τ = 1/(2π × width). These are the optical modes at Γ. The rule fails for a mode that is wider than its frequency, and overstates the isotopes' width in a flat branch. No separate long-range electric term is added to the phonons, so the splitting of longitudinal from transverse optical modes is missing at Γ and rough near it.

| Mode | THz | Width at 100 K | 300 K | 600 K | From isotopes | Lifetime at 300 K (ps) |
| --- | --- | --- | --- | --- | --- | --- |
| 4 | 0.51 | 0.0054 | 0.0171 | 0.0345 | 0.0000 | 9.29 |
| 5 | 0.54 | 0.0154 | 0.0472 | 0.0946 | 0.0000 | 3.37 |
| 6 | 0.66 | 0.0288 | 0.0879 | 0.1760 | 0.0000 | 1.81 |
| 7 | 0.68 | 0.0186 | 0.0573 | 0.1148 | 0.0000 | 2.78 |
| 8 | 0.79 | 0.0150 | 0.0460 | 0.0921 | 0.0000 | 3.46 |
| 9 | 0.85 | 0.0177 | 0.0541 | 0.1083 | 0.0000 | 2.94 |
| 10 | 0.86 | 0.0261 | 0.0817 | 0.1643 | 0.0000 | 1.95 |
| 11 | 0.88 | 0.0361 | 0.1110 | 0.2226 | 0.0000 | 1.43 |
| 12 | 0.90 | 0.0264 | 0.0821 | 0.1649 | 0.0000 | 1.94 |
| 13 | 1.02 | 0.0158 | 0.0496 | 0.0998 | 0.0000 | 3.21 |
| 14 | 1.05 | 0.0650 | 0.2051 | 0.4124 | 0.0000 | 0.776 |
| 15 | 1.06 | 0.0068 | 0.0217 | 0.0439 | 0.0000 | 7.32 |
| 16 | 1.16 | 0.0382 | 0.1177 | 0.2365 | 0.0000 | 1.35 |
| 17 | 1.18 | 0.0356 | 0.1080 | 0.2162 | 0.0000 | 1.47 |
| 18 | 1.21 | 0.0215 | 0.0658 | 0.1320 | 0.0000 | 2.42 |
| 19 | 1.23 | 0.0318 | 0.0969 | 0.1940 | 0.0000 | 1.64 |
| 20 | 1.34 | 0.0342 | 0.1037 | 0.2076 | 0.0000 | 1.54 |
| 21 | 1.40 | 0.0751 | 0.2269 | 0.4541 | 0.0000 | 0.701 |
| 22 | 1.46 | 0.0226 | 0.0729 | 0.1474 | 0.0000 | 2.18 |
| 23 | 1.50 | 0.0376 | 0.1133 | 0.2267 | 0.0000 | 1.40 |
| 24 | 1.53 | 0.1394 | 0.4205 | 0.8417 | 0.0000 | 0.378 |
| 25 | 1.55 | 0.0423 | 0.1298 | 0.2605 | 0.0000 | 1.23 |
| 26 | 1.56 | 0.0347 | 0.1042 | 0.2084 | 0.0000 | 1.53 |
| 27 | 1.62 | 0.0329 | 0.0990 | 0.1983 | 0.0000 | 1.61 |
| 28 | 1.64 | 0.0407 | 0.1227 | 0.2455 | 0.0000 | 1.30 |
| 29 | 1.68 | 0.0386 | 0.1156 | 0.2312 | 0.0000 | 1.38 |
| 30 | 1.74 | 0.0201 | 0.0607 | 0.1215 | 0.0000 | 2.62 |
| 31 | 1.78 | 0.0157 | 0.0479 | 0.0959 | 0.0000 | 3.32 |
| 32 | 1.91 | 0.0217 | 0.0661 | 0.1325 | 0.0000 | 2.41 |
| 33 | 2.24 | 0.0395 | 0.1214 | 0.2435 | 0.0000 | 1.31 |
| 34 | 2.31 | 0.0842 | 0.2561 | 0.5129 | 0.0000 | 0.621 |
| 35 | 2.36 | 0.0340 | 0.1013 | 0.2025 | 0.0000 | 1.57 |
| 36 | 2.60 | 0.0918 | 0.2770 | 0.5543 | 0.0006 | 0.573 |
| 37 | 2.79 | 0.0555 | 0.1688 | 0.3380 | 0.0004 | 0.941 |
| 38 | 2.80 | 0.0896 | 0.2702 | 0.5407 | 0.0010 | 0.587 |
| 39 | 3.06 | 0.0756 | 0.2247 | 0.4491 | 0.0011 | 0.705 |
| 40 | 3.11 | 0.1103 | 0.3342 | 0.6693 | 0.0002 | 0.476 |
| 41 | 3.71 | 0.0918 | 0.2671 | 0.5326 | 0.0000 | 0.596 |
| 42 | 3.71 | 0.1447 | 0.4186 | 0.8342 | 0.0000 | 0.380 |
| 43 | 4.10 | 0.0104 | 0.0320 | 0.0642 | 0.0000 | 4.97 |
| 44 | 4.11 | 0.0196 | 0.0580 | 0.1159 | 0.0000 | 2.74 |
| 45 | 4.66 | 0.0049 | 0.0153 | 0.0309 | 0.0000 | 10.4 |
| 46 | 4.71 | 0.0542 | 0.1543 | 0.3070 | 0.0000 | 1.03 |
| 47 | 5.30 | 0.0129 | 0.0394 | 0.0791 | 0.0000 | 4.04 |
| 48 | 5.32 | 0.0165 | 0.0528 | 0.1064 | 0.0011 | 2.96 |
| 49 | 5.48 | 0.0073 | 0.0213 | 0.0425 | 0.0018 | 6.90 |
| 50 | 5.65 | 0.0075 | 0.0209 | 0.0415 | 0.0000 | 7.60 |
| 51 | 5.79 | 0.0058 | 0.0168 | 0.0336 | 0.0000 | 9.46 |
| 52 | 5.88 | 0.0182 | 0.0523 | 0.1042 | 0.0020 | 2.93 |
| 53 | 6.18 | 0.0178 | 0.0472 | 0.0932 | 0.0000 | 3.37 |
| 54 | 6.19 | 0.0067 | 0.0189 | 0.0376 | 0.0003 | 8.31 |
| 55 | 7.02 | 0.1477 | 0.5098 | 1.0360 | the rule fails | none |
| 56 | 7.50 | 0.2514 | 0.8091 | 1.6318 | 0.0000 | 0.197 |
| 57 | 8.61 | 0.2328 | 0.6997 | 1.4009 | 0.0000 | 0.227 |
| 58 | 8.98 | 0.1651 | 0.4565 | 0.9048 | 0.0077 | 0.343 |
| 59 | 9.42 | 0.0997 | 0.2665 | 0.5259 | 0.2805 | 0.291 |
| 60 | 9.52 | 0.2029 | 0.5425 | 1.0702 | 0.4527 | 0.160 |

Over the whole mesh at 300 K, with the branches numbered by frequency and the means weighted by heat capacity:

| Branch | Mean THz | Heat capacity (kJ/(m³ K)) | Mean speed (km/s) | Mean width (THz) | Particle conductivity (mW/(m K)) |
| --- | --- | --- | --- | --- | --- |
| 1 | 0.43 | 18.9 | 0.646 | 0.0437 | 23.9 |
| 2 | 0.49 | 18.9 | 0.613 | 0.0482 | 17.1 |
| 3 | 0.56 | 18.9 | 0.543 | 0.0498 | 15.6 |
| 4 | 0.61 | 19.0 | 0.438 | 0.0535 | 7.6 |
| 5 | 0.66 | 19.0 | 0.400 | 0.0587 | 6.4 |
| 6 | 0.72 | 19.0 | 0.352 | 0.0596 | 3.4 |
| 7 | 0.76 | 19.0 | 0.372 | 0.0600 | 4.4 |
| 8 | 0.80 | 19.0 | 0.306 | 0.0719 | 2.3 |
| 9 | 0.84 | 19.0 | 0.308 | 0.0796 | 2.1 |
| 10 | 0.88 | 19.0 | 0.266 | 0.0804 | 1.4 |
| 11 | 0.91 | 19.0 | 0.252 | 0.0727 | 1.2 |
| 12 | 0.94 | 19.0 | 0.250 | 0.0629 | 1.4 |
| 13 | 0.98 | 19.0 | 0.215 | 0.0580 | 1.1 |
| 14 | 1.01 | 19.0 | 0.203 | 0.0649 | 1.0 |
| 15 | 1.04 | 19.0 | 0.215 | 0.0598 | 1.2 |
| 16 | 1.08 | 19.0 | 0.241 | 0.0686 | 1.1 |
| 17 | 1.12 | 19.0 | 0.227 | 0.0583 | 1.3 |
| 18 | 1.16 | 19.0 | 0.198 | 0.0656 | 0.8 |
| 19 | 1.20 | 19.0 | 0.222 | 0.0700 | 0.9 |
| 20 | 1.25 | 19.0 | 0.233 | 0.0688 | 1.1 |
| 21 | 1.32 | 18.9 | 0.275 | 0.1320 | 1.0 |
| 22 | 1.37 | 18.9 | 0.313 | 0.1084 | 1.4 |
| 23 | 1.41 | 18.9 | 0.289 | 0.1303 | 1.1 |
| 24 | 1.44 | 18.9 | 0.287 | 0.1892 | 0.7 |
| 25 | 1.48 | 18.9 | 0.266 | 0.1999 | 0.7 |
| 26 | 1.53 | 18.9 | 0.251 | 0.2570 | 0.6 |
| 27 | 1.59 | 18.9 | 0.234 | 0.1601 | 0.5 |
| 28 | 1.67 | 18.9 | 0.242 | 0.1579 | 0.5 |
| 29 | 1.76 | 18.9 | 0.216 | 0.0948 | 0.6 |
| 30 | 1.81 | 18.9 | 0.226 | 0.0848 | 0.7 |
| 31 | 1.86 | 18.9 | 0.211 | 0.0850 | 0.7 |
| 32 | 1.99 | 18.9 | 0.208 | 0.0868 | 0.7 |
| 33 | 2.21 | 18.8 | 0.225 | 0.2519 | 0.2 |
| 34 | 2.29 | 18.8 | 0.173 | 0.1776 | 0.2 |
| 35 | 2.46 | 18.8 | 0.250 | 0.1005 | 0.9 |
| 36 | 2.63 | 18.7 | 0.192 | 0.3269 | 0.1 |
| 37 | 2.79 | 18.7 | 0.053 | 0.2433 | 0.0 |
| 38 | 2.83 | 18.7 | 0.080 | 0.1933 | 0.0 |
| 39 | 3.06 | 18.6 | 0.094 | 0.2807 | 0.0 |
| 40 | 3.14 | 18.6 | 0.075 | 0.3060 | 0.0 |
| 41 | 3.66 | 18.5 | 0.107 | 0.3908 | 0.0 |
| 42 | 3.72 | 18.5 | 0.036 | 0.4372 | 0.0 |
| 43 | 4.11 | 18.4 | 0.040 | 0.0516 | 0.0 |
| 44 | 4.12 | 18.3 | 0.040 | 0.0510 | 0.0 |
| 45 | 4.65 | 18.2 | 0.018 | 0.0152 | 0.0 |
| 46 | 4.69 | 18.2 | 0.044 | 0.1908 | 0.0 |
| 47 | 5.38 | 17.9 | 0.176 | 0.0352 | 1.0 |
| 48 | 5.41 | 17.9 | 0.185 | 0.0315 | 1.4 |
| 49 | 5.49 | 17.8 | 0.165 | 0.0234 | 1.5 |
| 50 | 5.54 | 17.8 | 0.221 | 0.0377 | 1.6 |
| 51 | 5.85 | 17.7 | 0.115 | 0.0450 | 0.4 |
| 52 | 5.88 | 17.7 | 0.115 | 0.0538 | 0.3 |
| 53 | 6.18 | 17.5 | 0.034 | 0.0418 | 0.0 |
| 54 | 6.22 | 17.5 | 0.045 | 0.0267 | 0.1 |
| 55 | 7.03 | 17.1 | 0.036 | the rule fails | 0.0 |
| 56 | 7.86 | 16.7 | 0.765 | 1.0523 | 0.7 |
| 57 | 8.45 | 16.4 | 0.272 | 1.3679 | 0.1 |
| 58 | 9.03 | 16.0 | 0.128 | 1.3192 | 0.0 |
| 59 | 9.37 | 15.8 | 0.392 | 0.7963 | 0.2 |
| 60 | 9.53 | 15.7 | 0.179 | 1.1127 | 0.0 |

The heat capacity comes to 1.11 MJ/(m³ K), and the last column to 0.113 W/(m K). The mean mode moves at 0.23 km/s and has a width of 0.23 THz, against a mean spacing between branches of 9.61/60 = 0.16 THz. Weighted by the particle conductivity, the median speed is 0.76 km/s, the median lifetime 5.0 ps and the median mean free path 3.5 nm.

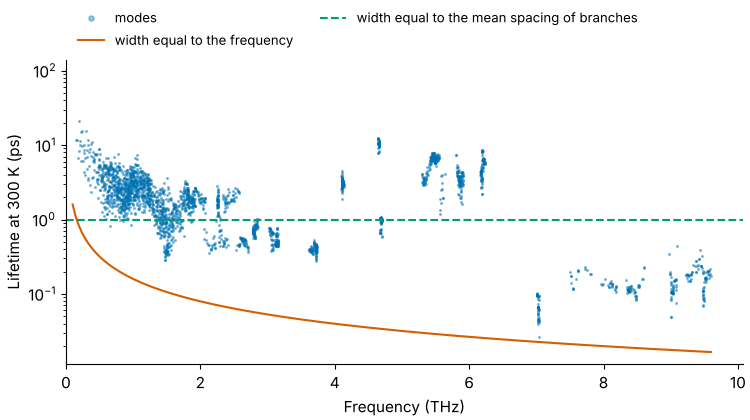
The lifetimes at 300 K of 2,500 modes of S101, picked at random from the mesh's distinct wave vectors. Modes below the dashed line overlap their neighbours, as do some above it where branches crowd. Below the solid line a mode would hardly oscillate, and none of those drawn lies there. The short lifetimes in flat branches from 7.0 THz up are probably artefacts of the rule for isotopes, which fails there.

#### The conductivity

Conductivities are in W/(m K). x, y and z are the Cartesian axes in which the conventional cell's unit vectors are a = (1.000, 0.000, 0.000), b = (0.385, 0.923, 0.000), c = (0.160, 0.073, 0.984).

| T (K) | xx | yy | zz | yz | xz | xy | Mean as particles | Mean between branches | Mean in total | Width ÷ frequency, capped at 100%, mean by heat capacity |
| --- | --- | --- | --- | --- | --- | --- | --- | --- | --- | --- |
| 50 | 0.903 | 0.625 | 0.605 | −0.061 | 0.028 | −0.004 | 0.669 | 0.042 | 0.711 | 1.2% |
| 100 | 0.517 | 0.334 | 0.341 | −0.023 | 0.016 | 0.001 | 0.334 | 0.063 | 0.397 | 2.4% |
| 150 | 0.389 | 0.246 | 0.262 | −0.012 | 0.012 | 0.002 | 0.225 | 0.074 | 0.299 | 3.5% |
| 200 | 0.324 | 0.204 | 0.224 | −0.007 | 0.009 | 0.003 | 0.169 | 0.082 | 0.251 | 4.6% |
| 300 | 0.260 | 0.165 | 0.189 | −0.004 | 0.007 | 0.004 | 0.113 | 0.091 | 0.205 | 6.9% |
| 400 | 0.228 | 0.148 | 0.172 | −0.003 | 0.005 | 0.004 | 0.085 | 0.097 | 0.183 | 9.2% |
| 500 | 0.209 | 0.140 | 0.163 | −0.003 | 0.004 | 0.005 | 0.068 | 0.102 | 0.170 | 11.5% |
| 600 | 0.196 | 0.135 | 0.157 | −0.004 | 0.003 | 0.005 | 0.057 | 0.106 | 0.163 | 13.8% |
| 750 | 0.185 | 0.133 | 0.153 | −0.005 | 0.001 | 0.006 | 0.046 | 0.111 | 0.157 | 17.2% |
| 900 | 0.177 | 0.133 | 0.150 | −0.007 | 0.000 | 0.006 | 0.038 | 0.115 | 0.153 | 20.6% |

At 300 K the principal values are 0.165, 0.189 and 0.260, and the terms between branches give 45% of the mean. From 300 to 600 K the mean goes as T to the power −0.33, where particles with a classical heat capacity would give −1. The value at 50 K hangs on few modes, and is the least sure.

With the heat capacity C, the mean conductivity gives the diffusivity κ/C, which sets how fast a change of temperature spreads, and the effusivity √(κC), which sets how much heat a surface takes up.

| T (K) | κ (W/(m K)) | C (MJ/(m³ K)) | Diffusivity (mm²/s) | Effusivity (W √s/(m² K)) |
| --- | --- | --- | --- | --- |
| 100 | 0.397 | 0.924 | 0.430 | 610 |
| 300 | 0.205 | 1.11 | 0.185 | 480 |
| 600 | 0.163 | 1.13 | 0.144 | 430 |

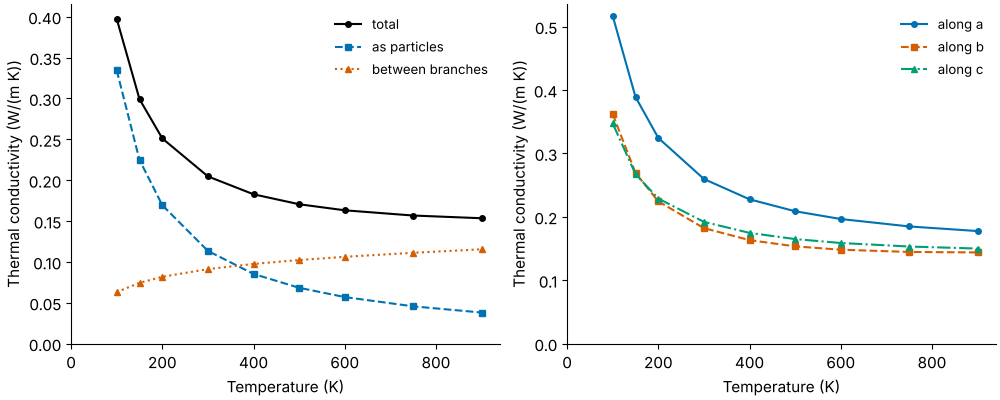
The lattice's thermal conductivity of S101, from the first run (on a mesh, with Lorentzian lines), as the mean over directions with its two parts (left), and in total along the conventional cell's axes (right).

#### Which phonons carry it

| Frequency (THz) | Particle conductivity at 300 K (mW/(m K)) |
| --- | --- |
| 0.00 to 0.48 | 48.0 |
| 0.48 to 0.96 | 39.2 |
| 0.96 to 1.44 | 11.8 |
| 1.44 to 1.92 | 4.7 |
| 1.92 to 2.40 | 1.2 |
| 2.40 to 2.88 | 0.9 |
| 2.88 to 3.37 | 0.1 |
| 3.37 to 3.85 | 0.0 |
| 3.85 to 4.33 | 0.1 |
| 4.33 to 4.81 | 0.0 |
| 4.81 to 5.29 | 0.0 |
| 5.29 to 5.77 | 5.6 |
| 5.77 to 6.25 | 0.8 |
| 6.25 to 6.73 | 0.0 |
| 6.73 to 7.21 | 0.0 |
| 7.21 to 7.69 | 0.2 |
| 7.69 to 8.17 | 0.5 |
| 8.17 to 8.65 | 0.1 |
| 8.65 to 9.13 | 0.0 |
| 9.13 to 9.61 | 0.2 |

| Mean free path up to (nm) | Share of the particle conductivity |
| --- | --- |
| 0.12 | 0.6% |
| 0.24 | 2.2% |
| 0.48 | 6.7% |
| 0.96 | 19.4% |
| 1.9 | 37.1% |
| 3.9 | 53.4% |
| 7.7 | 69.8% |
| 15 | 86.2% |
| 31 | 93.0% |

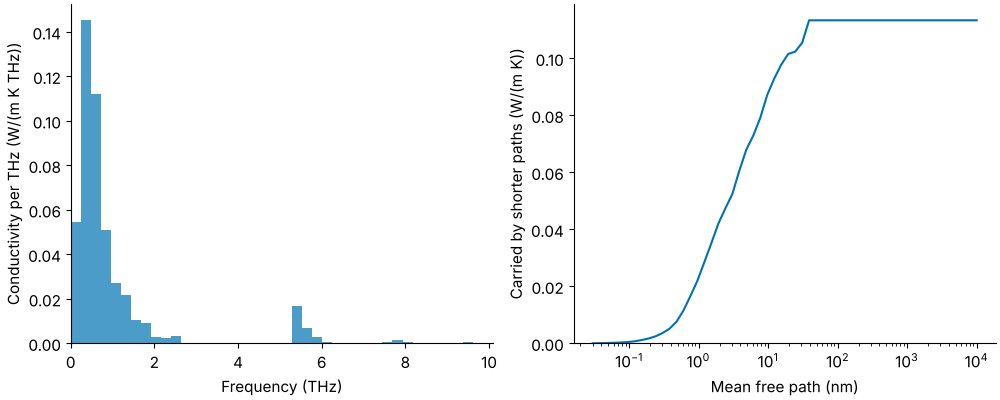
Which phonons of S101 carry the particle part of the conductivity at 300 K, by frequency (left) and accumulated over mean free path (right). Half of it comes from under 0.5 THz, and half from paths shorter than 3.5 nm.

Walls a distance L apart add a rate of about v/L to each mode. This is the mean conductivity with them, taking the terms between branches as unchanged, beside that of an isotopically pure crystal.

| T (K) | Large crystal | L = 10 nm | L = 30 nm | L = 100 nm | L = 1,000 nm | No isotopes |
| --- | --- | --- | --- | --- | --- | --- |
| 100 | 0.397 | 0.224 | 0.289 | 0.345 | 0.390 | 0.399 |
| 300 | 0.205 | 0.169 | 0.186 | 0.197 | 0.204 | 0.205 |
| 600 | 0.163 | 0.151 | 0.158 | 0.161 | 0.163 | 0.163 |

#### Convergence

At 300 K, as means over directions in W/(m K):

| Run | Wave vectors | Range of the constants (Å) | As particles | Between branches | Total |
| --- | --- | --- | --- | --- | --- |
| Main | 297 | 6.89 | 0.113 | 0.091 | 0.205 |
| Coarser mesh | 144 | 6.89 | 0.108 | 0.092 | 0.200 |
| Coarser mesh and shorter range | 144 | 5.64 | 0.102 | 0.093 | 0.195 |

The runs' differences give an error bar on the mean at 300 K. Where the finer mesh gives more, what a mesh misses is taken to go as its spacing.

| Source | Arithmetic | Change (W/(m K)) |
| --- | --- | --- |
| Mesh, carried on to an endless one | (0.205 − 0.200)/(∛(297/144) − 1) | 0.018 |
| Range of the constants | 0.195 − 0.200 | −0.005 |

The root of the sum of their squares is 0.019 W/(m K).

A finite mesh misses the longest sound waves, and relaxation times treat collisions that keep the crystal momentum as if they resisted the flow. Both tend to make the value too low, and leaving out four-phonon scattering and defects makes it too high.

### The polymorph's values

At 300 K the mean is 0.205 ± 0.019 W/(m K). That bar is the mean's alone, and covers the mesh and the range of the third-order constants, but those constants weren't tested against DFT for S101. It doesn't cover the harmonic supercell's size, four-phonon scattering, the shift of frequencies with temperature or defects, which may matter more.

At 300 K S101 conducts 0.260, 0.182 and 0.192 W/(m K) along its conventional axes a, b and c. Half of its particle part comes from mean free paths under 3.5 nm, and grains of 30 nm would bring the mean down to 0.186 W/(m K).

The formula for the coherence counts beating within one layer, chain or molecular unit as flow, even where no force joins that unit to the next. So it can overstate the conductivity across weak bonds, and with it the mean, which the bar doesn't cover. In S101 77% of the rms force at 600 K isn't harmonic, so its values at that temperature and above are rough. For Ag in S101 66% of the rms force isn't harmonic at 300 K, so that element's motion is rough from there. No separate long-range electric term is added to the phonons, so the splitting of longitudinal from transverse optical modes is missing at Γ and rough near it. The values are for a perfect crystal, and assume that the phase survives at each temperature.



Further known sources of error: the mesh of k-points or wave vectors.

## Powder patterns and thermal motion of polymorph S101

DFT here is VASP in r²SCAN+rVV10.

The phonons here are calculated in the learned interatomic potential that was used for the structure search.

A powder pattern is how a laboratory would recognise the phase. The lines' places follow from the cell by Bragg's law, λ = 2d sin θ, and their strengths from the structure factor F = Σ f·exp(−2π² g·U·g)·exp(2πi g·r), summed over the atoms. Here g is the reciprocal vector of length 1/d, r an atom's place, U its tensor of mean square displacements, and f its scattering strength. For X-rays f starts at the atomic number and falls with sin θ/λ, and for neutrons it's a fixed length, which doesn't grow with the atomic number. Both come from standard tables for neutral, natural atoms. The wavelength is set to λ = 1.5406 Å (copper Kα₁) throughout.

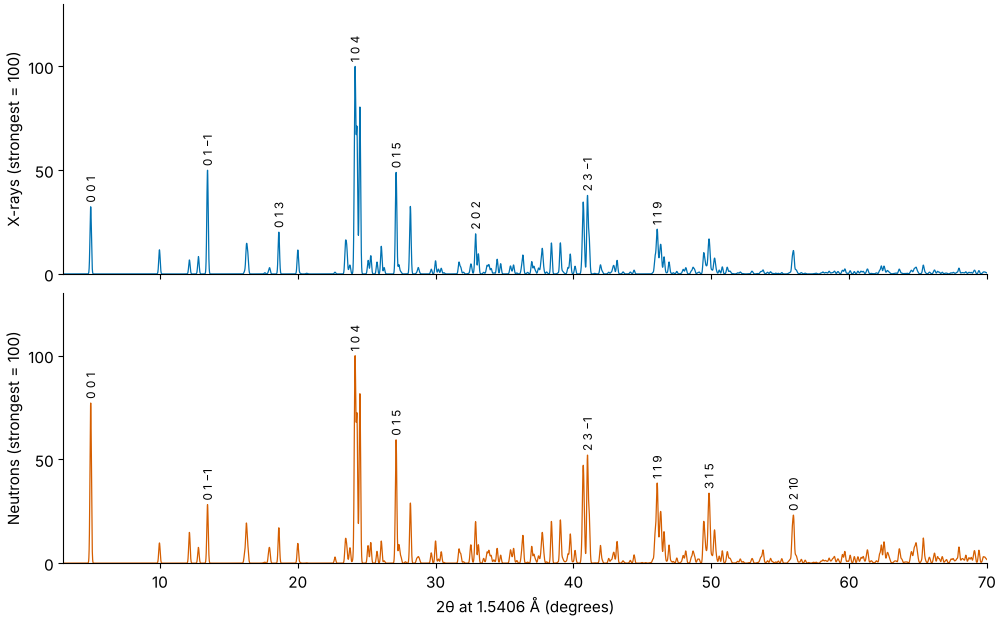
The calculated powder pattern of S101, for X-rays (top) and neutrons (bottom). Lines are given a full width of 0.12°, and some strong peaks are labelled, in the conventional cell of S101, by the reflection that adds the most at their top.

### Polymorph S101

DFT's static cell, in P-1, has a = 5.910, b = 7.725 and c = 17.811 Å, with α = 83.3°, β = 81.0° and γ = 68.5°. The thermal strain comes from the learned potential's phonons in twelve strained cells. To first order it is the elastic compliance times Σ E·γ/V, where E is a mode's energy with its zero-point part, γ its Grüneisen tensor and V the volume. At 300 K that gives 0.72%, 1.78% and 1.19% along a, b and c. The cell then has a = 5.953, b = 7.862 and c = 18.023 Å, with α = 82.8°, β = 80.6° and γ = 68.3°, which is 3.3% larger in volume. The fractional coordinates are left as DFT's.

#### Thermal motion

An atom of mass m has U = Σ E·e·e*/(m·ω²), averaged over the mesh's wave vectors and summed over the branches, where E is a mode's energy with its zero-point part and e the atom's part of its eigenvector. These come from the learned potential's harmonic phonons, on a mesh of 14×12×4. A finite mesh misses a little of the longest waves' motion. At 300 K the distinct sites have the following, in Å², with B = 8π²U for the mean.

| Element and Wyckoff letter | x | y | z | Least U | Middle | Greatest | Mean U | B |
| --- | --- | --- | --- | --- | --- | --- | --- | --- |
| Li i | 0.9256 | 0.0922 | 0.0875 | 0.0387 | 0.0485 | 0.0619 | 0.0497 | 3.93 |
| Ag i | 0.3729 | 0.5581 | 0.5779 | 0.0396 | 0.0532 | 0.0608 | 0.0512 | 4.04 |
| In i | 0.7337 | 0.7348 | 0.7497 | 0.0304 | 0.0320 | 0.0349 | 0.0324 | 2.56 |
| I i | 0.4844 | 0.8676 | 0.6252 | 0.0315 | 0.0397 | 0.0546 | 0.0419 | 3.31 |
| I i | 0.8915 | 0.7641 | 0.0487 | 0.0364 | 0.0426 | 0.0456 | 0.0415 | 3.28 |
| I i | 0.1858 | 0.9611 | 0.2111 | 0.0300 | 0.0370 | 0.0558 | 0.0409 | 3.23 |
| I i | 0.1527 | 0.4344 | 0.7161 | 0.0304 | 0.0364 | 0.0481 | 0.0383 | 3.02 |
| I i | 0.5092 | 0.3962 | 0.1258 | 0.0320 | 0.0381 | 0.0548 | 0.0416 | 3.29 |
| I i | 0.8300 | 0.2428 | 0.5579 | 0.0332 | 0.0395 | 0.0419 | 0.0382 | 3.02 |
| Au d | 0.5000 | 0.0000 | 0.0000 | 0.0411 | 0.0462 | 0.0497 | 0.0457 | 3.60 |
| Au g | 0.0000 | 0.5000 | 0.5000 | 0.0379 | 0.0433 | 0.0440 | 0.0417 | 3.29 |

| T (K) | Mean U of Li | Mean U of Ag | Mean U of In | Mean U of I | Mean U of Au |
| --- | --- | --- | --- | --- | --- |
| 0 | 0.0107 | 0.0035 | 0.0023 | 0.0028 | 0.0025 |
| 100 | 0.0206 | 0.0174 | 0.0111 | 0.0137 | 0.0147 |
| 200 | 0.0346 | 0.0342 | 0.0217 | 0.0270 | 0.0292 |
| 300 | 0.0497 | 0.0512 | 0.0324 | 0.0404 | 0.0437 |
| 400 | 0.0652 | 0.0682 | 0.0432 | 0.0538 | 0.0582 |
| 600 | 0.0966 | 0.1022 | 0.0647 | 0.0807 | 0.0873 |
| 900 | 0.1441 | 0.1533 | 0.0970 | 0.1210 | 0.1309 |

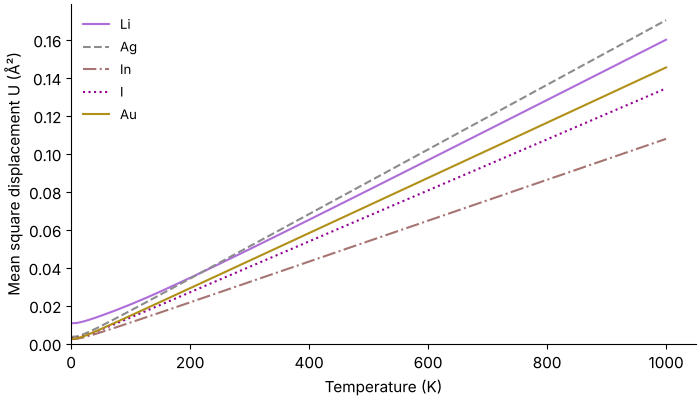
The harmonic mean square displacement along one direction in S101, averaged over directions and over each element's atoms. What remains at 0 K is zero-point motion.

#### The strongest X-ray line, worked through

For 1 2 2, d = 3.6287 Å, so 2θ = 24.51° and sin θ/λ = 0.1378 per Å. Each element's sum is over its atoms in the calculated cell of 20, and holds their phases and thermal factors.

| Element | f (electrons) | Sum, real part | Imaginary part |
| --- | --- | --- | --- |
| Li | 1.96 | −0.402 | 0.000 |
| Ag | 41.87 | −1.123 | 0.000 |
| In | 43.33 | −0.557 | 0.000 |
| I | 46.55 | −10.849 | 0.000 |
| Au | 72.37 | 0.009 | 0.000 |

Adding f times each sum gives |F| = 576.3 electrons. The line's strength is |F|² times the number of equivalent reflections, 2, times the Lorentz and polarisation factor (1 + cos²2θ)/(sin²θ·cos θ) = 41.5. Neutrons have the same form without the factor 1 + cos²2θ.

#### Lines

From 2θ = 3.1° to 70°, 282 distinct reflections reach 1% of the strongest for X-rays or for neutrons. These are the 150 strongest. Reflections that overlap are listed apart.

| h k l | d (Å) | 2θ (°) | Equivalents | X-ray F (electrons) | X-ray strength (strongest = 100) | Neutron F (fm) | Neutron strength (strongest = 100) |
| --- | --- | --- | --- | --- | --- | --- | --- |
| 0 0 1 | 17.7358 | 4.98 | 2 | 72.6 | 40.4 | 13.2 | 95.1 |
| 0 0 2 | 8.8679 | 9.97 | 2 | 87.5 | 14.5 | 9.3 | 12.0 |
| 0 1 0 | 7.2844 | 12.14 | 2 | 81.3 | 8.4 | 14.0 | 18.3 |
| 0 1 1 | 6.9135 | 12.79 | 2 | 95.5 | 10.5 | 10.6 | 9.3 |
| 0 1 −1 | 6.5755 | 13.45 | 2 | 245.5 | 62.4 | 21.4 | 34.7 |
| 1 0 0 | 5.4849 | 16.15 | 2 | 42.8 | 1.3 | 9.7 | 5.0 |
| 1 1 1 | 5.4498 | 16.25 | 2 | 59.1 | 2.5 | 12.2 | 7.7 |
| 0 1 −2 | 5.4418 | 16.28 | 2 | 48.2 | 1.6 | 10.8 | 6.0 |
| 1 0 1 | 5.4381 | 16.29 | 2 | 134.7 | 12.7 | 13.8 | 9.9 |
| 1 1 0 | 5.4075 | 16.38 | 2 | 122.5 | 10.4 | 12.6 | 8.2 |
| 1 0 2 | 4.9539 | 17.89 | 2 | 44.1 | 1.1 | 10.5 | 4.7 |
| 1 1 −1 | 4.9336 | 17.97 | 2 | 76.3 | 3.3 | 13.0 | 7.2 |
| 0 1 3 | 4.7593 | 18.63 | 2 | 217.4 | 25.2 | 22.9 | 21.0 |
| 0 0 4 | 4.4339 | 20.01 | 2 | 165.4 | 12.6 | 17.1 | 10.1 |
| 0 1 4 | 3.9134 | 22.70 | 2 | 54.8 | 1.1 | 11.6 | 3.6 |
| 1 0 −3 | 3.7888 | 23.46 | 2 | 225.6 | 16.8 | 22.0 | 12.4 |
| 1 1 4 | 3.7733 | 23.56 | 2 | 209.0 | 14.3 | 18.1 | 8.3 |
| 1 −1 1 | 3.7358 | 23.80 | 2 | 116.6 | 4.4 | 18.3 | 8.3 |
| 1 0 4 | 3.6838 | 24.14 | 2 | 466.2 | 67.6 | 52.6 | 66.8 |
| 1 1 −3 | 3.6778 | 24.18 | 2 | 459.5 | 65.4 | 51.7 | 64.3 |
| −1 1 1 | 3.6600 | 24.30 | 2 | 520.7 | 83.1 | 59.2 | 83.5 |
| 1 2 2 | 3.6287 | 24.51 | 2 | 576.3 | 100.0 | 65.4 | 100.0 |
| 0 0 5 | 3.5472 | 25.08 | 2 | 87.2 | 2.2 | 15.3 | 5.3 |
| 1 −1 2 | 3.5425 | 25.12 | 2 | 148.7 | 6.3 | 16.0 | 5.7 |
| 1 2 −1 | 3.5172 | 25.30 | 2 | 193.2 | 10.5 | 21.4 | 10.1 |
| 0 2 2 | 3.4568 | 25.75 | 2 | 162.7 | 7.2 | 18.1 | 7.0 |
| −1 1 2 | 3.4161 | 26.06 | 2 | 250.8 | 16.6 | 25.1 | 13.1 |
| 1 2 3 | 3.3898 | 26.27 | 2 | 121.2 | 3.8 | 8.2 | 1.4 |
| 0 2 −2 | 3.2878 | 27.10 | 2 | 181.5 | 8.0 | 25.6 | 12.7 |
| 0 1 5 | 3.2825 | 27.14 | 2 | 477.6 | 55.4 | 57.7 | 64.1 |
| 1 −1 3 | 3.2602 | 27.33 | 2 | 145.3 | 5.1 | 22.1 | 9.3 |
| 1 0 −4 | 3.2526 | 27.40 | 2 | 65.2 | 1.0 | 13.2 | 3.3 |
| 1 0 5 | 3.1671 | 28.15 | 2 | 239.2 | 12.9 | 22.8 | 9.4 |
| 1 1 −4 | 3.1640 | 28.18 | 2 | 360.5 | 29.1 | 39.0 | 27.3 |
| 0 1 −5 | 3.1033 | 28.74 | 2 | 130.3 | 3.6 | 13.7 | 3.2 |
| 0 2 −3 | 3.0067 | 29.69 | 2 | 119.8 | 2.9 | 19.4 | 6.1 |
| 2 1 1 | 2.9762 | 30.00 | 2 | 200.9 | 7.9 | 28.7 | 13.2 |
| 0 0 6 | 2.9560 | 30.21 | 2 | 122.5 | 2.9 | 12.4 | 2.4 |
| 1 2 −3 | 2.9375 | 30.41 | 2 | 107.4 | 2.2 | 15.2 | 3.6 |
| 2 1 0 | 2.9357 | 30.42 | 2 | 81.6 | 1.3 | 14.3 | 3.2 |
| 2 1 3 | 2.8204 | 31.70 | 2 | 160.6 | 4.5 | 20.6 | 6.1 |
| 1 1 −5 | 2.7502 | 32.53 | 2 | 110.7 | 2.0 | 19.0 | 4.9 |
| 2 2 1 | 2.7466 | 32.57 | 2 | 146.8 | 3.5 | 21.6 | 6.4 |
| 2 2 2 | 2.7249 | 32.84 | 2 | 119.5 | 2.3 | 15.8 | 3.4 |
| 0 2 −4 | 2.7209 | 32.89 | 2 | 170.1 | 4.7 | 19.8 | 5.2 |
| 2 0 2 | 2.7190 | 32.91 | 2 | 343.2 | 18.9 | 37.0 | 18.3 |
| 2 2 0 | 2.7038 | 33.11 | 2 | 276.5 | 12.1 | 28.7 | 10.9 |
| 1 −1 5 | 2.6542 | 33.74 | 2 | 175.7 | 4.7 | 21.6 | 6.0 |
| 1 2 −4 | 2.6448 | 33.87 | 2 | 175.8 | 4.7 | 21.8 | 6.0 |
| 1 −2 0 | 2.6316 | 34.04 | 2 | 142.0 | 3.0 | 17.2 | 3.7 |
| −1 2 1 | 2.5996 | 34.47 | 2 | 246.1 | 8.8 | 26.2 | 8.4 |
| 1 3 2 | 2.5813 | 34.72 | 2 | 208.0 | 6.2 | 19.8 | 4.7 |
| 2 0 −2 | 2.5311 | 35.44 | 2 | 146.5 | 2.9 | 15.3 | 2.7 |
| 1 −2 2 | 2.5293 | 35.46 | 2 | 89.8 | 1.1 | 16.1 | 3.0 |
| 2 2 4 | 2.5158 | 35.66 | 2 | 196.9 | 5.2 | 25.3 | 7.4 |
| 2 0 4 | 2.4769 | 36.24 | 2 | 145.6 | 2.8 | 19.2 | 4.1 |
| 2 1 5 | 2.4697 | 36.35 | 2 | 251.2 | 8.2 | 31.9 | 11.4 |
| 0 3 1 | 2.4291 | 36.98 | 2 | 240.8 | 7.2 | 29.8 | 9.6 |
| 1 1 −6 | 2.4190 | 37.14 | 2 | 151.9 | 2.8 | 17.7 | 3.4 |
| 1 3 −2 | 2.3991 | 37.46 | 2 | 139.1 | 2.3 | 16.8 | 3.0 |
| 1 −1 6 | 2.3876 | 37.64 | 2 | 197.0 | 4.6 | 20.1 | 4.2 |
| 0 3 −1 | 2.3830 | 37.72 | 2 | 178.8 | 3.8 | 23.0 | 5.5 |
| 1 2 −5 | 2.3811 | 37.75 | 2 | 249.3 | 7.4 | 28.6 | 8.5 |
| 2 0 −3 | 2.3756 | 37.84 | 2 | 145.4 | 2.5 | 23.1 | 5.5 |
| 0 1 −7 | 2.3418 | 38.41 | 2 | 403.4 | 18.6 | 49.5 | 24.8 |
| 0 3 3 | 2.3045 | 39.05 | 2 | 406.1 | 18.2 | 49.9 | 24.4 |
| 0 3 −2 | 2.3005 | 39.13 | 2 | 105.5 | 1.2 | 17.8 | 3.1 |
| −1 1 6 | 2.2738 | 39.60 | 2 | 173.7 | 3.2 | 19.2 | 3.5 |
| −2 1 1 | 2.2653 | 39.76 | 2 | 166.9 | 3.0 | 18.7 | 3.3 |
| 1 2 7 | 2.2648 | 39.77 | 2 | 243.3 | 6.3 | 29.8 | 8.4 |
| 2 3 0 | 2.2631 | 39.80 | 2 | 174.6 | 3.2 | 25.7 | 6.2 |
| 2 3 3 | 2.2456 | 40.12 | 2 | 210.5 | 4.6 | 28.1 | 7.4 |
| 0 2 −6 | 2.2191 | 40.62 | 2 | 225.2 | 5.1 | 27.0 | 6.7 |
| 2 −1 3 | 2.2147 | 40.71 | 2 | 600.0 | 36.2 | 73.1 | 48.6 |
| 2 0 −4 | 2.2105 | 40.79 | 2 | 400.1 | 16.0 | 50.0 | 22.7 |
| 2 2 6 | 2.1992 | 41.01 | 2 | 366.4 | 13.3 | 45.3 | 18.4 |
| 2 3 −1 | 2.1982 | 41.03 | 2 | 548.8 | 29.8 | 66.4 | 39.5 |
| 0 3 4 | 2.1967 | 41.06 | 2 | 128.0 | 1.6 | 20.6 | 3.8 |
| 1 0 −7 | 2.1966 | 41.06 | 2 | 177.4 | 3.1 | 19.7 | 3.5 |
| 1 1 8 | 2.1926 | 41.14 | 2 | 211.8 | 4.4 | 25.8 | 6.0 |
| 0 3 −3 | 2.1918 | 41.15 | 2 | 393.8 | 15.2 | 46.7 | 19.4 |
| 2 0 6 | 2.1509 | 41.97 | 2 | 211.1 | 4.2 | 27.6 | 6.6 |
| 2 3 −2 | 2.1082 | 42.86 | 2 | 183.0 | 3.0 | 20.1 | 3.4 |
| −1 2 5 | 2.1042 | 42.95 | 2 | 215.7 | 4.2 | 25.7 | 5.5 |
| 1 3 6 | 2.0936 | 43.18 | 2 | 290.5 | 7.4 | 37.0 | 11.2 |
| 2 2 7 | 2.0384 | 44.41 | 2 | 165.7 | 2.3 | 25.1 | 4.9 |
| 1 −2 6 | 1.9747 | 45.92 | 2 | 313.7 | 7.6 | 42.4 | 13.2 |
| 1 0 −8 | 1.9705 | 46.02 | 2 | 354.0 | 9.6 | 48.2 | 17.0 |
| 1 3 −5 | 1.9678 | 46.09 | 2 | 353.4 | 9.5 | 47.9 | 16.8 |
| 1 1 9 | 1.9675 | 46.10 | 2 | 406.0 | 12.6 | 54.6 | 21.8 |
| 3 1 2 | 1.9641 | 46.18 | 2 | 154.6 | 1.8 | 20.2 | 3.0 |
| 1 4 1 | 1.9635 | 46.20 | 2 | 203.0 | 3.1 | 21.6 | 3.4 |
| 3 2 1 | 1.9597 | 46.29 | 2 | 193.3 | 2.8 | 25.7 | 4.8 |
| 1 −3 1 | 1.9597 | 46.29 | 2 | 340.9 | 8.8 | 45.9 | 15.3 |
| −1 2 6 | 1.9565 | 46.37 | 2 | 388.9 | 11.4 | 52.2 | 19.7 |
| 1 4 0 | 1.9491 | 46.56 | 2 | 240.0 | 4.3 | 32.7 | 7.7 |
| 1 3 7 | 1.9478 | 46.59 | 2 | 288.6 | 6.2 | 39.5 | 11.2 |
| 1 0 9 | 1.9342 | 46.94 | 2 | 187.5 | 2.6 | 23.6 | 4.0 |
| 1 1 −8 | 1.9341 | 46.94 | 2 | 238.6 | 4.2 | 28.9 | 5.9 |
| 1 4 −1 | 1.9124 | 47.51 | 2 | 146.2 | 1.5 | 20.9 | 3.0 |
| 2 0 −6 | 1.8944 | 47.99 | 2 | 177.6 | 2.2 | 22.7 | 3.5 |
| 3 2 −1 | 1.8884 | 48.15 | 2 | 178.1 | 2.2 | 27.4 | 5.1 |
| 2 4 2 | 1.8736 | 48.55 | 2 | 144.7 | 1.4 | 20.9 | 2.9 |
| 0 1 −9 | 1.8690 | 48.68 | 2 | 221.2 | 3.3 | 27.5 | 5.1 |
| −2 1 5 | 1.8647 | 48.80 | 2 | 174.4 | 2.0 | 22.1 | 3.2 |
| 2 0 8 | 1.8419 | 49.44 | 2 | 307.7 | 6.1 | 44.3 | 12.8 |
| 3 1 −2 | 1.8415 | 49.45 | 2 | 269.1 | 4.7 | 35.3 | 8.1 |
| 2 2 −6 | 1.8389 | 49.53 | 2 | 292.9 | 5.6 | 42.2 | 11.5 |
| 1 −2 7 | 1.8337 | 49.68 | 2 | 215.3 | 3.0 | 25.7 | 4.3 |
| −2 2 2 | 1.8300 | 49.79 | 2 | 310.4 | 6.2 | 44.5 | 12.7 |
| 3 0 0 | 1.8283 | 49.84 | 2 | 260.1 | 4.3 | 35.7 | 8.2 |
| 3 1 5 | 1.8281 | 49.84 | 2 | 378.1 | 9.1 | 52.5 | 17.6 |
| 3 2 −2 | 1.8258 | 49.91 | 2 | 366.6 | 8.5 | 51.1 | 16.7 |
| 0 4 0 | 1.8211 | 50.05 | 2 | 187.2 | 2.2 | 25.7 | 4.2 |
| 3 3 3 | 1.8166 | 50.18 | 2 | 216.2 | 2.9 | 30.3 | 5.8 |
| 2 4 4 | 1.8144 | 50.25 | 2 | 334.4 | 7.0 | 48.7 | 15.0 |
| −1 3 4 | 1.8120 | 50.31 | 2 | 206.7 | 2.7 | 26.4 | 4.4 |
| 1 4 5 | 1.8030 | 50.58 | 2 | 182.8 | 2.1 | 24.3 | 3.7 |
| 3 0 −1 | 1.7956 | 50.81 | 2 | 240.4 | 3.5 | 31.5 | 6.1 |
| 3 3 4 | 1.7841 | 51.16 | 2 | 228.9 | 3.1 | 25.8 | 4.1 |
| 2 2 −7 | 1.7038 | 53.76 | 2 | 134.7 | 1.0 | 23.1 | 3.0 |
| 1 −2 8 | 1.7033 | 53.77 | 2 | 154.7 | 1.3 | 26.4 | 3.9 |
| 0 4 −4 | 1.6439 | 55.89 | 2 | 406.7 | 8.1 | 54.9 | 16.0 |
| 0 2 10 | 1.6413 | 55.98 | 2 | 486.7 | 11.6 | 66.4 | 23.4 |
| 1 −1 10 | 1.6376 | 56.12 | 2 | 178.2 | 1.5 | 24.0 | 3.0 |
| 1 −3 7 | 1.5481 | 59.68 | 2 | 167.1 | 1.2 | 24.8 | 2.9 |
| 3 3 8 | 1.5389 | 60.07 | 2 | 175.9 | 1.3 | 25.4 | 3.1 |
| 1 5 −1 | 1.5317 | 60.39 | 2 | 182.5 | 1.4 | 27.1 | 3.5 |
| −1 4 3 | 1.5259 | 60.64 | 2 | 193.3 | 1.5 | 27.0 | 3.4 |
| 3 2 9 | 1.5170 | 61.03 | 2 | 192.4 | 1.5 | 28.0 | 3.6 |
| 1 −1 11 | 1.5108 | 61.31 | 2 | 201.3 | 1.6 | 30.3 | 4.2 |
| 1 2 −10 | 1.5095 | 61.37 | 2 | 198.7 | 1.6 | 29.4 | 4.0 |
| −1 4 4 | 1.4908 | 62.22 | 2 | 218.8 | 1.8 | 33.4 | 5.0 |
| 4 2 2 | 1.4881 | 62.35 | 2 | 347.1 | 4.6 | 48.0 | 10.4 |
| 1 5 5 | 1.4844 | 62.52 | 2 | 304.3 | 3.5 | 45.6 | 9.3 |
| 4 2 3 | 1.4827 | 62.60 | 2 | 173.2 | 1.1 | 27.9 | 3.5 |
| 0 3 −9 | 1.4794 | 62.76 | 2 | 184.4 | 1.3 | 28.9 | 3.7 |
| 1 4 −7 | 1.4616 | 63.61 | 2 | 193.9 | 1.4 | 27.6 | 3.3 |
| 0 5 1 | 1.4605 | 63.66 | 2 | 217.8 | 1.7 | 34.5 | 5.2 |
| 3 1 −7 | 1.4396 | 64.70 | 2 | 182.3 | 1.2 | 27.4 | 3.2 |
| 3 −2 2 | 1.4383 | 64.76 | 2 | 245.3 | 2.1 | 38.1 | 6.2 |
| −3 1 5 | 1.4364 | 64.86 | 2 | 270.1 | 2.6 | 42.1 | 7.5 |
| 3 4 8 | 1.4261 | 65.39 | 2 | 294.4 | 3.0 | 44.7 | 8.4 |
| 3 5 1 | 1.4259 | 65.40 | 2 | 250.6 | 2.2 | 38.2 | 6.1 |
| 2 0 −10 | 1.4101 | 66.23 | 2 | 205.4 | 1.4 | 28.4 | 3.3 |
| 2 2 12 | 1.4064 | 66.42 | 2 | 208.0 | 1.4 | 28.1 | 3.2 |
| 3 4 −5 | 1.3780 | 67.97 | 2 | 296.5 | 2.8 | 45.2 | 8.1 |
| 3 4 9 | 1.3691 | 68.48 | 2 | 171.4 | 0.9 | 30.3 | 3.6 |
| 4 1 −3 | 1.3579 | 69.12 | 2 | 215.7 | 1.4 | 35.4 | 4.9 |
| 4 3 7 | 1.3527 | 69.42 | 2 | 237.7 | 1.7 | 39.4 | 6.0 |

### Limits

As a test, six supercells were drawn from the harmonic phonons' own distribution of displacements, with zero-point motion. This is the rms force that the harmonic constants miss in them, as a share of the whole, at the first of 100, 300 and 600 K where it passes 40%. A large share need not shift an element's mean frequency much.

| T (K) | All atoms of S101 | Li | Ag | In | I | Au |
| --- | --- | --- | --- | --- | --- | --- |
| 300 | 39% | 39% | 66% | 30% | 36% | 35% |
| 600 | 77% | 53% | 94% | 39% | 54% | 63% |

Texture, absorption, anomalous scattering and diffuse scattering are left out. Neutrons are strongly absorbed by natural In, and that absorption is left out. In S101 77% of the rms force at 600 K isn't harmonic, so its values at that temperature and above are rough. For Ag in S101 66% of the rms force isn't harmonic at 300 K, so that element's motion is rough from there. No separate long-range electric term is added to the phonons, so the splitting of longitudinal from transverse optical modes is missing at Γ and rough near it.
